# Simulated properties of Na15TaVSbO15, polymorph S9

The nominal charges in Na15TaVSbO15 are Na +1, Ta +5, V +5, Sb +5 and O -2. A structure search gave the polymorphs and their orderings their names. “The learned potential” is the interatomic potential of that search. These logs supplement a report on the compound, whose other calculations supply the inputs that aren't derived here.

S9, an ordered state, as relaxed in r²SCAN+rVV10 with no U, in fractional coordinates:
Cm; a 10.500, b 9.680, c 9.408, α 90.0, β 115.0, γ 90.0
Na 2a 0.288 0.500 0.858
Na 4b 0.798 0.675 0.401
Na 4b 0.982 0.164 0.239
Na 4b 0.140 0.314 0.555
Na 4b 0.959 0.830 0.708
Na 4b 0.134 0.658 0.064
Na 2a 0.628 0.500 0.588
Na 4b 0.788 0.691 0.873
Na 2a 0.964 0.500 0.202
Ta 2a 0.963 0.500 0.762
V 2a 0.593 0.500 0.017
Sb 2a 0.298 0.500 0.387
O 4b 0.950 0.851 0.459
O 2a 0.736 0.500 0.202
O 4b 0.989 0.143 0.992
O 4b 0.819 0.362 0.648
O 2a 0.645 0.500 0.868
O 2a 0.952 0.500 0.954
O 2a 0.307 0.500 0.177
O 4b 0.106 0.357 0.792
O 2a 0.293 0.500 0.600
O 4b 0.143 0.650 0.311
Na has 4 to 6 O at 2.22–2.57 Å; Ta has 5 O at 1.86–1.98 Å; V has 4 O at 1.70–1.75 Å; Sb has 6 O at 2.02–2.07 Å.
By those neighbours, the Na polyhedra share corners and edges with one another and form a three-dimensional network; no two Ta share an anion; no two V share an anion; no two Sb share an anion. All the bonds between cations and anions together form a three-dimensional network.

A calculation below may use another cell or other axes, or relax the structure again.

## Thermal expansion and heat capacity of polymorph S9

The phonons here are calculated in the learned interatomic potential that was used for the structure search.

A harmonic crystal doesn't expand. A real one does because its frequencies change with strain, so that straining it can lower the phonons' free energy at the cost of some elastic energy. Two routes are taken. The first expands to first order about the static structure, which gives every direction. The second finds the least of the free energy over several volumes, which also gives the bulk modulus against temperature, but it keeps the static shape of the cell at each volume. Neither includes the change of frequency that the phonons' own amplitudes bring.

### Polymorph S9

The structure (Cm, 33 atoms) was taken from DFT and relaxed again in the learned potential, since phonons need a structure at rest in the forces that are used. Its volume went from 13.126 to 13.342 Å³ per atom, a change of 1.6%, and the furthest that an atom moved within the cell was 0.043 Å. The conventional cell is then a = 10.543, b = 9.721 and c = 9.495 Å, with α = 90.0°, β = 115.2° and γ = 90.0°.

The force constants come from moving each of the 33 atoms of the primitive cell by ±0.02 Å along three axes, in a supercell of 429 atoms whose shortest repeat is 18.1 Å. On a mesh of 8×8×6 wave vectors, which avoids Γ, the frequencies reach 25.80 THz and average 9.28 THz. The lowest is 0.34 THz, so none is imaginary.

The mesh's modes are spread as follows, per atom of the crystal. Each mode is divided among the elements by their shares of its kinetic energy.

| Frequency (THz) | All | O | Na | V | Sb | Ta |
| --- | --- | --- | --- | --- | --- | --- |
| 0.00 to 0.86 | 0.0030 | 0.0008 | 0.0011 | 0.0002 | 0.0004 | 0.0006 |
| 0.86 to 1.72 | 0.0227 | 0.0055 | 0.0086 | 0.0010 | 0.0028 | 0.0049 |
| 1.72 to 2.58 | 0.0868 | 0.0176 | 0.0402 | 0.0034 | 0.0087 | 0.0170 |
| 2.58 to 3.44 | 0.1605 | 0.0391 | 0.0723 | 0.0114 | 0.0140 | 0.0238 |
| 3.44 to 4.30 | 0.1760 | 0.0483 | 0.0911 | 0.0139 | 0.0106 | 0.0120 |
| 4.30 to 5.16 | 0.2102 | 0.0432 | 0.1471 | 0.0068 | 0.0079 | 0.0053 |
| 5.16 to 6.02 | 0.2841 | 0.0500 | 0.2203 | 0.0032 | 0.0076 | 0.0030 |
| 6.02 to 6.88 | 0.2571 | 0.0474 | 0.2016 | 0.0018 | 0.0044 | 0.0019 |
| 6.88 to 7.74 | 0.2721 | 0.0449 | 0.2205 | 0.0016 | 0.0032 | 0.0020 |
| 7.74 to 8.60 | 0.2284 | 0.0426 | 0.1762 | 0.0009 | 0.0050 | 0.0037 |
| 8.60 to 9.46 | 0.1615 | 0.0519 | 0.1022 | 0.0005 | 0.0048 | 0.0020 |
| 9.46 to 10.32 | 0.0767 | 0.0521 | 0.0215 | 0.0009 | 0.0010 | 0.0012 |
| 10.32 to 11.18 | 0.1215 | 0.1018 | 0.0154 | 0.0023 | 0.0006 | 0.0015 |
| 11.18 to 12.04 | 0.1903 | 0.1601 | 0.0179 | 0.0085 | 0.0026 | 0.0012 |
| 12.04 to 12.90 | 0.1130 | 0.0952 | 0.0079 | 0.0025 | 0.0049 | 0.0025 |
| 12.90 to 13.76 | 0.0879 | 0.0789 | 0.0057 | 0.0003 | 0.0026 | 0.0004 |
| 13.76 to 14.62 | 0.1315 | 0.1207 | 0.0078 | 0.0003 | 0.0025 | 0.0002 |
| 14.62 to 15.48 | 0.0807 | 0.0749 | 0.0024 | 0.0001 | 0.0030 | 0.0002 |
| 15.48 to 16.34 | 0.0505 | 0.0458 | 0.0007 | 0.0001 | 0.0027 | 0.0013 |
| 16.34 to 17.20 | 0.0253 | 0.0232 | 0.0004 | 0.0001 | 0.0007 | 0.0008 |
| 17.20 to 18.06 | 0.0638 | 0.0599 | 0.0013 | 0.0002 | 0.0007 | 0.0017 |
| 18.06 to 18.92 | 0.0147 | 0.0130 | 0.0004 | 0.0001 | 0.0003 | 0.0009 |
| 19.78 to 20.64 | 0.0276 | 0.0254 | 0.0002 | 0.0002 | 0.0000 | 0.0017 |
| 20.64 to 21.50 | 0.0027 | 0.0025 | 0.0000 | 0.0000 | 0.0000 | 0.0002 |
| 23.22 to 24.08 | 0.0606 | 0.0524 | 0.0003 | 0.0070 | 0.0000 | 0.0008 |
| 24.08 to 24.94 | 0.0365 | 0.0256 | 0.0002 | 0.0107 | 0.0000 | 0.0000 |
| 24.94 to 25.80 | 0.0545 | 0.0410 | 0.0002 | 0.0132 | 0.0000 | 0.0001 |

#### Heat capacity and entropy

With x = hν/kT, a mode adds k·x²eˣ/(eˣ − 1)² to the heat capacity, k[x/(eˣ − 1) − ln(1 − e⁻ˣ)] to the entropy, and hν/2 + kT ln(1 − e⁻ˣ) to the free energy. These are averaged over the mesh, and given per atom. The mean square frequency is 115.08 THz², which corresponds to a Debye temperature of (h/k)·√(5⟨ν²⟩/3) = 665 K.

| T (K) | Free energy (meV) | Energy (meV) | Entropy (k) | Cv (k) | Cv (J/(g K)) |
| --- | --- | --- | --- | --- | --- |
| 0 | 57.55 | 57.55 | 0.0000 | 0.0000 | 0.0000 |
| 30 | 57.53 | 57.62 | 0.0366 | 0.1069 | 0.0312 |
| 40 | 57.48 | 57.76 | 0.0817 | 0.2178 | 0.0637 |
| 50 | 57.38 | 58.00 | 0.1447 | 0.3547 | 0.1037 |
| 75 | 56.85 | 59.18 | 0.3603 | 0.7379 | 0.2157 |
| 100 | 55.79 | 61.16 | 0.6234 | 1.1003 | 0.3217 |
| 125 | 54.15 | 63.88 | 0.9031 | 1.4086 | 0.4118 |
| 150 | 51.90 | 67.19 | 1.1831 | 1.6616 | 0.4858 |
| 200 | 45.64 | 75.21 | 1.7157 | 2.0336 | 0.5946 |
| 250 | 37.19 | 84.54 | 2.1979 | 2.2809 | 0.6669 |
| 300 | 26.77 | 94.75 | 2.6296 | 2.4496 | 0.7162 |
| 350 | 14.59 | 105.58 | 3.0166 | 2.5680 | 0.7508 |
| 400 | 0.83 | 116.84 | 3.3654 | 2.6535 | 0.7758 |
| 450 | −14.36 | 128.41 | 3.6818 | 2.7169 | 0.7943 |
| 500 | −30.86 | 140.23 | 3.9706 | 2.7648 | 0.8083 |
| 600 | −67.33 | 164.36 | 4.4811 | 2.8310 | 0.8277 |
| 700 | −107.88 | 188.95 | 4.9208 | 2.8731 | 0.8400 |
| 800 | −151.98 | 213.84 | 5.3065 | 2.9014 | 0.8483 |
| 900 | −199.22 | 238.93 | 5.6494 | 2.9213 | 0.8541 |
| 1000 | −249.25 | 264.17 | 5.9580 | 2.9358 | 0.8583 |

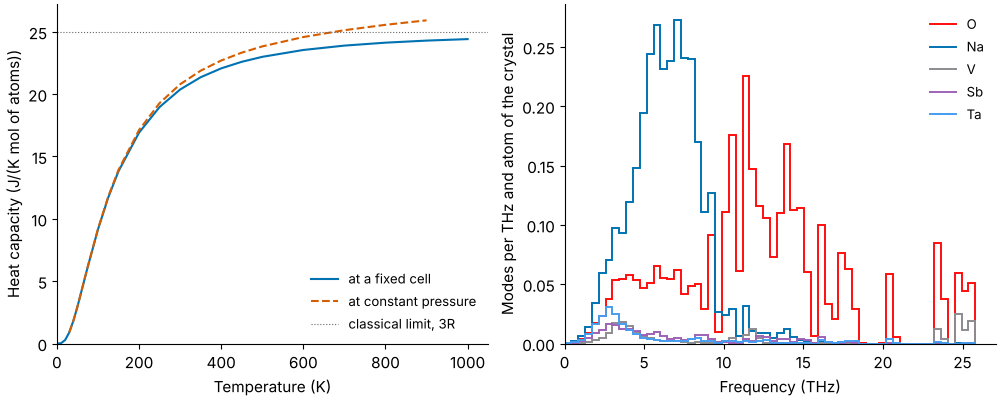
The lattice's heat capacity in S9 (left), and the density of the phonons from which it comes, divided among the elements by their shares of each mode's kinetic energy (right). The curve at constant pressure ends before the strain from warming passes 1.7% in the mean or 3% in one direction.

#### Stiffness

The cell was strained by ±0.6% in each of the six Voigt directions, with shears as engineering strains, and its atoms were relaxed each time. x, y and z are the Cartesian axes in which the conventional cell's unit vectors are a = (1.000, 0.000, 0.000), b = (0.000, 1.000, 0.000), c = (−0.426, 0.000, 0.905). Stresses are in GPa, and positive in tension.

| Strain | xx | yy | zz | yz | xz | xy | Energy (meV/atom) | Largest shift (Å) |
| --- | --- | --- | --- | --- | --- | --- | --- | --- |
| +xx | 0.673 | 0.166 | 0.200 | 0.000 | 0.035 | 0.000 | 0.170 | 0.018 |
| −xx | −0.693 | −0.182 | −0.212 | 0.000 | −0.042 | 0.000 | 0.173 | 0.016 |
| +yy | 0.166 | 0.676 | 0.206 | 0.000 | 0.003 | 0.000 | 0.171 | 0.009 |
| −yy | −0.181 | −0.702 | −0.215 | 0.000 | −0.007 | 0.000 | 0.175 | 0.009 |
| +zz | 0.202 | 0.205 | 0.545 | 0.000 | 0.054 | 0.000 | 0.138 | 0.024 |
| −zz | −0.211 | −0.217 | −0.567 | 0.000 | −0.049 | 0.000 | 0.142 | 0.025 |
| +yz | −0.002 | 0.000 | −0.002 | 0.225 | −0.001 | 0.009 | 0.057 | 0.008 |
| −yz | −0.002 | 0.000 | −0.002 | −0.225 | −0.001 | −0.009 | 0.057 | 0.008 |
| +xz | 0.037 | 0.004 | 0.050 | 0.000 | 0.196 | 0.000 | 0.050 | 0.013 |
| −xz | −0.041 | −0.008 | −0.052 | 0.000 | −0.192 | 0.000 | 0.049 | 0.013 |
| +xy | −0.006 | −0.005 | −0.001 | 0.009 | −0.001 | 0.220 | 0.056 | 0.007 |
| −xy | −0.006 | −0.005 | −0.001 | −0.009 | −0.001 | −0.220 | 0.056 | 0.007 |

Each column of the stiffness is the difference between two such stresses over 0.012. So C₁₁ = (0.673 − (−0.693))/0.012 = 113.9 GPa. Making the matrix symmetric and giving it the relaxed structure's symmetry changes no entry by more than 0.1 GPa.

| C (GPa) | xx | yy | zz | yz | xz | xy |
| --- | --- | --- | --- | --- | --- | --- |
| xx | 113.9 | 29.0 | 34.4 | 0.0 | 6.5 | 0.0 |
| yy | 29.0 | 114.8 | 35.1 | 0.0 | 0.9 | 0.0 |
| zz | 34.4 | 35.1 | 92.7 | 0.0 | 8.5 | 0.0 |
| yz | 0.0 | 0.0 | 0.0 | 37.5 | 0.0 | 1.5 |
| xz | 6.5 | 0.9 | 8.5 | 0.0 | 32.3 | 0.0 |
| xy | 0.0 | 0.0 | 0.0 | 1.5 | 0.0 | 36.6 |

Its least eigenvalue is 30.8 GPa, so it resists every strain. Its inverse is the compliance S, and one over the sum of S's upper left nine entries is the static bulk modulus under even pressure, 56.3 GPa.

#### Grüneisen parameters

The force constants were calculated again in each of the twelve strained cells. A mode with eigenvector e and angular frequency ω then has γᵢ = −⟨e|∂D/∂εᵢ|e⟩/(2ω²) = −∂ln ω/∂εᵢ, where D is the dynamical matrix, and its volume parameter is the mean of γ along x, y and z. The optical modes at Γ are these. Each tensor is given the relaxed structure's symmetry, since a supercell can have less. Modes within 0.005 THz share their mean. No separate long-range electric term is added to the phonons, so the splitting of longitudinal from transverse optical modes is missing at Γ and rough near it.

| Mode | THz | Mostly | γ xx | γ yy | γ zz | γ volume |
| --- | --- | --- | --- | --- | --- | --- |
| 4 | 2.51 | Na 91% | 13.59 | 0.20 | −6.33 | 2.49 |
| 5 | 2.76 | Na 45% | −0.44 | −0.89 | 1.27 | −0.02 |
| 6 | 2.99 | Na 30% | 0.66 | 0.62 | 1.67 | 0.98 |
| 7 | 3.20 | Na 48% | 0.81 | −0.24 | 0.52 | 0.36 |
| 8 | 3.34 | Na 65% | −0.74 | −0.45 | 0.08 | −0.37 |
| 9 | 3.38 | O 48% | 1.62 | 1.28 | 4.16 | 2.35 |
| 10 | 3.47 | Na 46% | 0.40 | 0.72 | 0.37 | 0.50 |
| 11 | 3.63 | Na 37% | −0.20 | 1.40 | 1.65 | 0.95 |
| 12 | 3.79 | Na 45% | 2.56 | 1.29 | 0.43 | 1.43 |
| 13 | 3.99 | Na 34% | 1.17 | 1.07 | 0.62 | 0.95 |
| 14 | 4.03 | Na 75% | 2.05 | 1.96 | 0.61 | 1.54 |
| 15 | 4.39 | Na 58% | 0.14 | 0.89 | 1.02 | 0.68 |
| 16 | 4.42 | Na 72% | 0.96 | 0.48 | 1.09 | 0.85 |
| 17 | 4.45 | Na 63% | 1.92 | 2.54 | 2.29 | 2.25 |
| 18 | 4.60 | Na 67% | 0.08 | 0.85 | 1.48 | 0.80 |
| 19 | 4.64 | Na 83% | 1.70 | 1.85 | 1.54 | 1.69 |
| 20 | 4.68 | Na 57% | 0.64 | 1.36 | 1.40 | 1.13 |
| 21 | 4.94 | Na 78% | 1.47 | 1.83 | 1.39 | 1.56 |
| 22 | 5.10 | Na 79% | 1.66 | 2.09 | 2.42 | 2.06 |
| 23 | 5.11 | Na 83% | 1.57 | 1.93 | 2.13 | 1.88 |
| 24 | 5.25 | Na 85% | 1.87 | 1.52 | 1.91 | 1.77 |
| 25 | 5.47 | Na 90% | 0.94 | 0.80 | 1.65 | 1.13 |
| 26 | 5.50 | Na 78% | 1.52 | 1.69 | 1.49 | 1.57 |
| 27 | 5.59 | Na 81% | 2.28 | 1.65 | 2.13 | 2.02 |
| 28 | 5.74 | Na 70% | 1.23 | 1.70 | 2.20 | 1.71 |
| 29 | 5.75 | Na 74% | 1.56 | 1.70 | 1.86 | 1.70 |
| 30 | 5.83 | Na 74% | 1.48 | 2.38 | 1.80 | 1.88 |
| 31 | 5.87 | Na 69% | 2.43 | 2.46 | 1.33 | 2.08 |
| 32 | 5.96 | Na 61% | 1.21 | 0.85 | 3.55 | 1.87 |
| 33 | 6.06 | Na 80% | 1.69 | 2.18 | 2.40 | 2.09 |
| 34 | 6.16 | Na 75% | 2.39 | 1.62 | 2.39 | 2.13 |
| 35 | 6.32 | Na 82% | 1.45 | 1.63 | 1.98 | 1.68 |
| 36 | 6.41 | Na 75% | 1.28 | 1.25 | 1.71 | 1.41 |
| 37 | 6.54 | Na 90% | 1.01 | 1.56 | 1.57 | 1.38 |
| 38 | 6.79 | Na 85% | 1.32 | 1.17 | 1.99 | 1.49 |
| 39 | 6.84 | Na 83% | 1.47 | 2.28 | 1.20 | 1.65 |
| 40 | 7.09 | Na 93% | 1.58 | 1.77 | 1.19 | 1.51 |
| 41 | 7.17 | Na 82% | 0.88 | 0.69 | 1.09 | 0.89 |
| 42 | 7.27 | Na 86% | 1.16 | 1.61 | 0.61 | 1.13 |
| 43 | 7.29 | O 54% | 1.40 | 2.92 | 1.96 | 2.09 |
| 44 | 7.36 | Na 88% | 0.68 | 1.08 | 0.85 | 0.87 |
| 45 | 7.39 | Na 79% | 1.14 | 1.23 | 1.40 | 1.26 |
| 46 | 7.51 | Na 84% | 1.58 | 1.45 | 1.68 | 1.57 |
| 47 | 7.63 | Na 85% | 0.95 | 1.63 | 1.89 | 1.49 |
| 48 | 7.71 | Na 84% | 1.14 | 1.06 | 1.14 | 1.11 |
| 49 | 7.80 | Na 88% | 1.64 | 1.72 | 0.98 | 1.45 |
| 50 | 7.85 | Na 91% | 1.34 | 2.19 | 1.18 | 1.57 |
| 51 | 7.87 | Na 64% | 1.25 | 1.50 | 2.28 | 1.67 |
| 52 | 7.96 | Na 82% | 1.04 | 1.06 | 1.89 | 1.33 |
| 53 | 8.10 | Na 84% | 1.32 | 1.50 | 1.08 | 1.30 |
| 54 | 8.24 | Na 59% | 0.92 | 0.77 | 1.48 | 1.05 |
| 55 | 8.40 | Na 85% | 1.56 | 1.35 | 1.23 | 1.38 |
| 56 | 8.43 | Na 78% | 1.25 | 1.97 | 1.10 | 1.44 |
| 57 | 8.59 | Na 75% | 0.98 | 1.32 | 1.68 | 1.33 |
| 58 | 8.79 | Na 67% | 1.12 | 1.16 | 1.42 | 1.23 |
| 59 | 9.20 | O 67% | 0.90 | 1.41 | 2.26 | 1.53 |
| 60 | 9.32 | Na 62% | 1.21 | 1.80 | 1.51 | 1.50 |
| 61 | 9.38 | Na 61% | 1.21 | 1.16 | 1.62 | 1.33 |
| 62 | 9.49 | Na 78% | 1.66 | 1.18 | 0.84 | 1.23 |
| 63 | 10.03 | O 78% | 1.90 | 1.75 | 0.72 | 1.46 |
| 64 | 10.26 | O 77% | 1.02 | 0.41 | 0.92 | 0.78 |
| 65 | 10.42 | O 77% | 1.16 | 0.88 | 1.28 | 1.11 |
| 66 | 10.43 | O 83% | 0.57 | 0.60 | 1.01 | 0.73 |
| 67 | 10.45 | O 87% | 1.05 | 0.81 | 1.00 | 0.95 |
| 68 | 11.04 | O 88% | 0.74 | 0.61 | 1.23 | 0.86 |
| 69 | 11.26 | O 80% | 0.90 | 1.53 | 1.25 | 1.22 |
| 70 | 11.38 | O 77% | 0.94 | 1.70 | 0.72 | 1.12 |
| 71 | 11.54 | O 85% | 0.41 | 0.39 | 0.91 | 0.57 |
| 72 | 11.56 | O 85% | 0.77 | 0.71 | 1.25 | 0.91 |
| 73 | 11.67 | O 82% | 0.73 | 0.46 | 0.50 | 0.56 |
| 74 | 11.84 | O 89% | 0.20 | 1.07 | 0.65 | 0.64 |
| 75 | 12.06 | O 85% | 0.54 | 0.71 | 0.63 | 0.63 |
| 76 | 12.25 | O 77% | 0.88 | 1.18 | 0.48 | 0.85 |
| 77 | 12.37 | O 82% | 1.24 | 0.98 | 0.57 | 0.93 |
| 78 | 12.56 | O 83% | 0.82 | 0.78 | 0.57 | 0.72 |
| 79 | 12.86 | O 86% | 0.92 | 1.19 | 0.69 | 0.93 |
| 80 | 13.23 | O 93% | 0.63 | 0.96 | 0.76 | 0.78 |
| 81 | 13.63 | O 85% | 0.72 | 0.56 | 0.71 | 0.66 |
| 82 | 13.64 | O 93% | 0.84 | 0.64 | 0.78 | 0.75 |
| 83 | 13.92 | O 91% | 0.64 | 0.83 | 0.69 | 0.72 |
| 84 | 14.13 | O 96% | 1.10 | 1.10 | 0.37 | 0.86 |
| 85 | 14.52 | O 96% | 0.98 | 0.80 | 0.15 | 0.64 |
| 86 | 14.57 | O 95% | 1.29 | 0.92 | 0.57 | 0.93 |
| 87 | 14.60 | O 98% | 0.88 | 1.27 | 0.39 | 0.85 |
| 88 | 14.95 | O 95% | 0.88 | 0.99 | 0.34 | 0.74 |
| 89 | 15.99 | O 88% | 0.96 | −0.07 | 0.08 | 0.32 |
| 90 | 16.08 | O 91% | 1.23 | 0.92 | 0.22 | 0.79 |
| 91 | 16.32 | O 91% | 0.83 | 1.21 | 0.26 | 0.77 |
| 92 | 17.50 | O 98% | 0.75 | 0.85 | 0.69 | 0.76 |
| 93 | 17.56 | O 98% | 0.88 | 0.51 | 0.23 | 0.54 |
| 94 | 20.49 | O 93% | 0.59 | 0.59 | 0.50 | 0.56 |
| 95 | 23.44 | O 76% | 0.34 | 0.21 | 0.59 | 0.38 |
| 96 | 23.55 | O 96% | 0.42 | 0.24 | 0.66 | 0.44 |
| 97 | 24.63 | O 65% | 0.35 | 0.54 | 0.30 | 0.40 |
| 98 | 24.72 | O 76% | 0.27 | 0.60 | 0.31 | 0.39 |
| 99 | 25.44 | O 78% | 0.58 | 0.16 | 0.53 | 0.42 |

Over the whole mesh, with the branches numbered by frequency at each wave vector:

| Branch | Range (THz) | Mean γ | Its standard deviation | Heat capacity at 300 K (k) | Mostly |
| --- | --- | --- | --- | --- | --- |
| 1 | 0.34 to 2.28 | 1.51 | 0.58 | 0.994 | Na 44% |
| 2 | 0.45 to 2.50 | 1.55 | 0.55 | 0.992 | Na 39% |
| 3 | 0.74 to 2.65 | 1.60 | 0.45 | 0.990 | Na 45% |
| 4 | 2.21 to 2.84 | 1.43 | 0.47 | 0.986 | Na 45% |
| 5 | 2.38 to 2.91 | 1.30 | 0.46 | 0.984 | Na 46% |
| 6 | 2.60 to 3.13 | 1.22 | 0.33 | 0.982 | Na 43% |
| 7 | 2.82 to 3.29 | 1.15 | 0.35 | 0.980 | Na 44% |
| 8 | 2.95 to 3.40 | 1.15 | 0.56 | 0.978 | Na 48% |
| 9 | 3.25 to 3.49 | 1.24 | 0.56 | 0.976 | Na 49% |
| 10 | 3.34 to 3.66 | 1.47 | 0.46 | 0.974 | Na 45% |
| 11 | 3.59 to 3.84 | 1.43 | 0.39 | 0.971 | Na 48% |
| 12 | 3.70 to 3.94 | 1.41 | 0.35 | 0.969 | Na 50% |
| 13 | 3.81 to 4.10 | 1.34 | 0.34 | 0.967 | Na 53% |
| 14 | 4.01 to 4.27 | 1.43 | 0.37 | 0.964 | Na 58% |
| 15 | 4.14 to 4.40 | 1.54 | 0.31 | 0.962 | Na 57% |
| 16 | 4.25 to 4.52 | 1.79 | 0.32 | 0.960 | Na 59% |
| 17 | 4.36 to 4.66 | 1.37 | 0.24 | 0.958 | Na 64% |
| 18 | 4.50 to 4.80 | 1.49 | 0.29 | 0.955 | Na 70% |
| 19 | 4.64 to 4.96 | 1.37 | 0.22 | 0.952 | Na 75% |
| 20 | 4.70 to 5.03 | 1.35 | 0.22 | 0.951 | Na 75% |
| 21 | 4.94 to 5.13 | 1.46 | 0.16 | 0.948 | Na 76% |
| 22 | 5.02 to 5.30 | 1.42 | 0.18 | 0.945 | Na 74% |
| 23 | 5.09 to 5.39 | 1.49 | 0.22 | 0.943 | Na 76% |
| 24 | 5.21 to 5.49 | 1.53 | 0.17 | 0.941 | Na 79% |
| 25 | 5.33 to 5.56 | 1.49 | 0.18 | 0.939 | Na 79% |
| 26 | 5.45 to 5.62 | 1.62 | 0.15 | 0.937 | Na 80% |
| 27 | 5.53 to 5.78 | 1.61 | 0.17 | 0.935 | Na 79% |
| 28 | 5.59 to 5.81 | 1.64 | 0.17 | 0.933 | Na 76% |
| 29 | 5.67 to 5.90 | 1.63 | 0.14 | 0.932 | Na 76% |
| 30 | 5.77 to 6.00 | 1.60 | 0.17 | 0.930 | Na 79% |
| 31 | 5.84 to 6.07 | 1.66 | 0.20 | 0.928 | Na 77% |
| 32 | 5.96 to 6.19 | 1.69 | 0.22 | 0.925 | Na 75% |
| 33 | 6.04 to 6.26 | 1.65 | 0.20 | 0.923 | Na 78% |
| 34 | 6.15 to 6.38 | 1.62 | 0.19 | 0.920 | Na 78% |
| 35 | 6.25 to 6.46 | 1.54 | 0.16 | 0.918 | Na 78% |
| 36 | 6.34 to 6.63 | 1.46 | 0.18 | 0.915 | Na 80% |
| 37 | 6.45 to 6.69 | 1.48 | 0.13 | 0.913 | Na 79% |
| 38 | 6.54 to 6.81 | 1.47 | 0.10 | 0.910 | Na 79% |
| 39 | 6.62 to 6.87 | 1.44 | 0.10 | 0.908 | Na 80% |
| 40 | 6.73 to 7.08 | 1.40 | 0.13 | 0.905 | Na 80% |
| 41 | 6.86 to 7.15 | 1.47 | 0.17 | 0.903 | Na 78% |
| 42 | 6.93 to 7.27 | 1.47 | 0.15 | 0.901 | Na 79% |
| 43 | 7.00 to 7.29 | 1.47 | 0.20 | 0.898 | Na 76% |
| 44 | 7.12 to 7.38 | 1.32 | 0.16 | 0.896 | Na 82% |
| 45 | 7.20 to 7.45 | 1.34 | 0.18 | 0.893 | Na 81% |
| 46 | 7.29 to 7.51 | 1.36 | 0.14 | 0.891 | Na 83% |
| 47 | 7.37 to 7.63 | 1.33 | 0.12 | 0.888 | Na 82% |
| 48 | 7.52 to 7.75 | 1.32 | 0.08 | 0.885 | Na 84% |
| 49 | 7.64 to 7.81 | 1.35 | 0.13 | 0.882 | Na 85% |
| 50 | 7.75 to 7.90 | 1.33 | 0.10 | 0.879 | Na 84% |
| 51 | 7.81 to 7.99 | 1.31 | 0.14 | 0.877 | Na 81% |
| 52 | 7.87 to 8.10 | 1.40 | 0.08 | 0.874 | Na 80% |
| 53 | 8.02 to 8.25 | 1.34 | 0.09 | 0.870 | Na 74% |
| 54 | 8.23 to 8.42 | 1.29 | 0.09 | 0.865 | Na 68% |
| 55 | 8.30 to 8.49 | 1.30 | 0.07 | 0.862 | Na 74% |
| 56 | 8.33 to 8.59 | 1.24 | 0.06 | 0.859 | Na 77% |
| 57 | 8.51 to 8.82 | 1.26 | 0.05 | 0.853 | Na 73% |
| 58 | 8.60 to 8.93 | 1.23 | 0.07 | 0.849 | Na 74% |
| 59 | 8.88 to 9.23 | 1.37 | 0.10 | 0.841 | Na 60% |
| 60 | 9.15 to 9.31 | 1.50 | 0.05 | 0.837 | O 53% |
| 61 | 9.27 to 9.44 | 1.38 | 0.04 | 0.832 | Na 67% |
| 62 | 9.35 to 9.59 | 1.34 | 0.04 | 0.829 | Na 65% |
| 63 | 9.89 to 10.03 | 1.37 | 0.03 | 0.812 | O 76% |
| 64 | 10.15 to 10.41 | 0.78 | 0.04 | 0.803 | O 82% |
| 65 | 10.28 to 10.50 | 0.90 | 0.07 | 0.798 | O 84% |
| 66 | 10.45 to 10.63 | 0.92 | 0.13 | 0.794 | O 84% |
| 67 | 10.48 to 10.72 | 1.05 | 0.15 | 0.790 | O 80% |
| 68 | 10.96 to 11.11 | 0.80 | 0.04 | 0.777 | O 87% |
| 69 | 11.20 to 11.34 | 0.95 | 0.12 | 0.768 | O 82% |
| 70 | 11.27 to 11.41 | 0.94 | 0.08 | 0.766 | O 83% |
| 71 | 11.35 to 11.56 | 0.90 | 0.09 | 0.762 | O 84% |
| 72 | 11.47 to 11.67 | 0.82 | 0.10 | 0.758 | O 84% |
| 73 | 11.58 to 11.78 | 0.69 | 0.07 | 0.753 | O 85% |
| 74 | 11.83 to 11.99 | 0.71 | 0.06 | 0.746 | O 86% |
| 75 | 11.99 to 12.14 | 0.72 | 0.05 | 0.740 | O 85% |
| 76 | 12.14 to 12.46 | 0.89 | 0.09 | 0.730 | O 82% |
| 77 | 12.33 to 12.72 | 0.89 | 0.06 | 0.723 | O 84% |
| 78 | 12.51 to 12.94 | 0.88 | 0.06 | 0.716 | O 86% |
| 79 | 12.85 to 13.28 | 0.77 | 0.05 | 0.702 | O 90% |
| 80 | 13.22 to 13.60 | 0.77 | 0.03 | 0.691 | O 90% |
| 81 | 13.56 to 13.86 | 0.74 | 0.03 | 0.680 | O 89% |
| 82 | 13.66 to 14.00 | 0.75 | 0.03 | 0.673 | O 90% |
| 83 | 13.91 to 14.10 | 0.72 | 0.04 | 0.668 | O 91% |
| 84 | 14.00 to 14.30 | 0.75 | 0.04 | 0.663 | O 92% |
| 85 | 14.29 to 14.57 | 0.73 | 0.06 | 0.653 | O 94% |
| 86 | 14.53 to 14.91 | 0.82 | 0.06 | 0.643 | O 95% |
| 87 | 14.61 to 15.14 | 0.86 | 0.07 | 0.634 | O 93% |
| 88 | 14.95 to 15.67 | 0.79 | 0.05 | 0.623 | O 92% |
| 89 | 15.90 to 16.25 | 0.50 | 0.11 | 0.594 | O 90% |
| 90 | 16.09 to 16.76 | 0.70 | 0.08 | 0.583 | O 92% |
| 91 | 16.37 to 17.55 | 0.66 | 0.06 | 0.551 | O 93% |
| 92 | 17.46 to 17.89 | 0.65 | 0.05 | 0.535 | O 95% |
| 93 | 17.55 to 18.50 | 0.66 | 0.04 | 0.522 | O 90% |
| 94 | 20.21 to 20.70 | 0.57 | 0.01 | 0.438 | O 92% |
| 95 | 23.30 to 23.54 | 0.41 | 0.01 | 0.347 | O 84% |
| 96 | 23.50 to 23.91 | 0.41 | 0.01 | 0.340 | O 89% |
| 97 | 24.63 to 24.93 | 0.40 | 0.00 | 0.311 | O 69% |
| 98 | 24.73 to 25.28 | 0.40 | 0.00 | 0.302 | O 78% |
| 99 | 25.45 to 25.80 | 0.43 | 0.00 | 0.288 | O 72% |

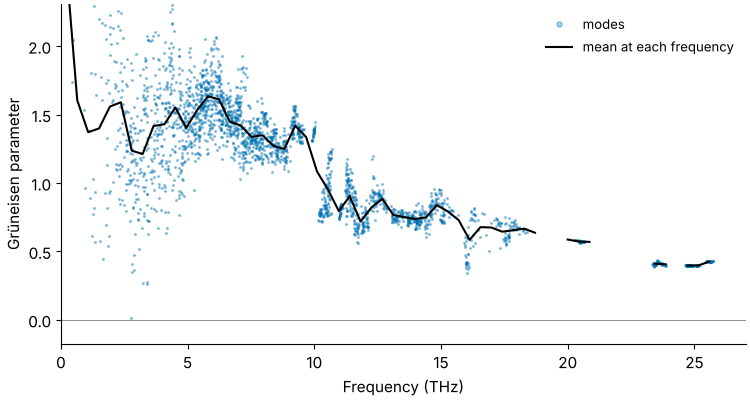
The volume Grüneisen parameters of 2,500 modes of S9 picked at random from the mesh, of which 14 lie outside the plot. A positive one softens as the crystal swells. Modes with a negative one hold 0.1% of the heat capacity at 300 K.

#### Expansion to first order

Warming at a fixed cell builds up a thermal pressure, positive in compression, whose slope with temperature is Σ c·γᵢ/V over the modes, where c is a mode's heat capacity. Letting the cell yield turns that into α = S·Σ c·γ/V. At 300 K, Cv = 2.4496 k per atom and V = 13.342 Å³ per atom, so Cv/V = 2.5349 MPa/K.

| Direction | γ, weighted by heat capacity | Thermal pressure's slope (MPa/K) | α (10⁻⁶/K) |
| --- | --- | --- | --- |
| xx | 1.291 | 3.274 | 18.89 |
| yy | 1.257 | 3.187 | 17.07 |
| zz | 1.184 | 3.002 | 19.54 |
| yz | 0.000 | 0.000 | 0.00 |
| xz | 0.035 | 0.090 | −6.64 |
| xy | 0.000 | 0.000 | 0.00 |

The first three add up to a volume coefficient of 55.5×10⁻⁶/K, and the shears are engineering strains. The tensor's principal values are 15.9, 17.1, 22.5×10⁻⁶/K. Zero-point motion alone swells the static cell by 1.19% in volume. The heat capacity at constant pressure adds T·V·α·C·α, which is 0.0505 k per atom at 300 K.

| T (K) | γ = αBV/Cv | α along a (10⁻⁶/K) | along b | along c | α volume | Volume over the static one (%) | Cp (J/(K mol of atoms)) |
| --- | --- | --- | --- | --- | --- | --- | --- |
| 30 | 1.330 | 2.15 | 0.77 | 0.01 | 2.61 | 1.195 | 0.889 |
| 40 | 1.357 | 3.68 | 1.59 | 0.76 | 5.43 | 1.199 | 1.812 |
| 50 | 1.382 | 5.13 | 2.63 | 2.14 | 9.01 | 1.207 | 2.951 |
| 75 | 1.401 | 8.32 | 5.55 | 6.69 | 19.01 | 1.242 | 6.148 |
| 100 | 1.383 | 10.85 | 8.22 | 10.88 | 27.98 | 1.301 | 9.184 |
| 125 | 1.355 | 12.82 | 10.41 | 14.07 | 35.09 | 1.380 | 11.782 |
| 150 | 1.328 | 14.37 | 12.13 | 16.38 | 40.57 | 1.475 | 13.928 |
| 200 | 1.284 | 16.56 | 14.56 | 19.31 | 48.01 | 1.698 | 17.118 |
| 250 | 1.254 | 17.96 | 16.08 | 20.96 | 52.57 | 1.950 | 19.278 |
| 300 | 1.233 | 18.89 | 17.07 | 21.98 | 55.50 | 2.221 | 20.787 |
| 350 | 1.218 | 19.52 | 17.74 | 22.65 | 57.48 | 2.503 | 21.878 |
| 400 | 1.207 | 19.97 | 18.22 | 23.10 | 58.86 | 2.795 | 22.693 |
| 450 | 1.199 | 20.30 | 18.56 | 23.43 | 59.87 | 3.092 | 23.323 |
| 500 | 1.193 | 20.55 | 18.81 | 23.68 | 60.62 | 3.393 | 23.824 |
| 600 | 1.184 | 20.88 | 19.16 | 24.00 | 61.63 | 4.004 | 24.575 |
| 700 | 1.179 | 21.09 | 19.38 | 24.21 | 62.27 | 4.624 | 25.123 |
| 800 | 1.175 | 21.23 | 19.52 | 24.34 | 62.69 | 5.249 | 25.555 |
| 900 | 1.173 | 21.33 | 19.62 | 24.44 | 62.98 | 5.878 | 25.915 |

Under 30 K the mesh is too coarse for the few modes that count. By 1000 K the strain from warming has passed 1.7% in the mean or 3% in one direction, and a theory of first order gives no value.

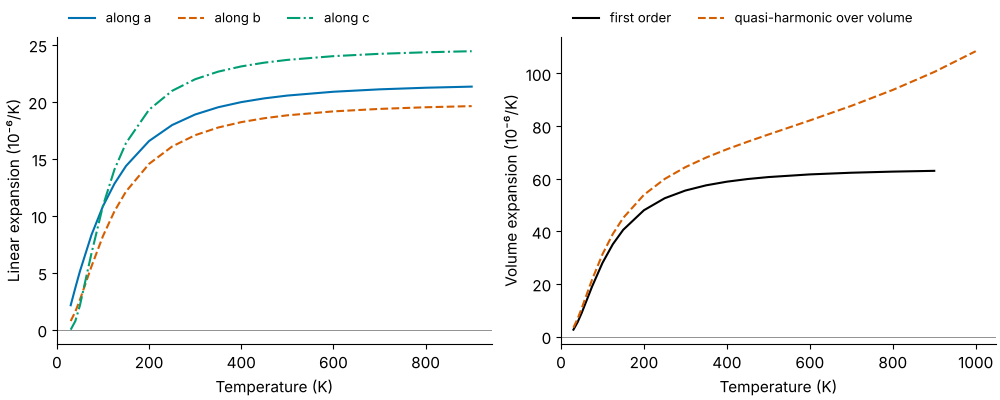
The coefficients of thermal expansion of S9, along the conventional cell's axes to first order (left) and of its volume (right). The first-order curves end before the strain from warming passes 1.7% in the mean or 3% in one direction. The quasi-harmonic curve ends where its least free energy leaves the volumes in the fit, or at 1,000 K.

#### The quasi-harmonic approximation over volume

At each of these volumes the cell's shape and the atoms were relaxed in the static potential, and the phonons were calculated again. Energies are in meV per atom, the static one being measured from the static minimum.

| Change (%) | Volume (Å³/atom) | Static energy | Static pressure (GPa) | Lowest mode (THz) | Mean (THz) | Phonons' free energy at 0 K | 300 K | 600 K | 900 K | In the fit |
| --- | --- | --- | --- | --- | --- | --- | --- | --- | --- | --- |
| −3.5 | 12.875 | 3.09 | 2.204 | 0.38 | 9.606 | 59.59 | 30.44 | −60.76 | −189.59 | yes |
| −2.0 | 13.075 | 0.98 | 1.199 | 0.37 | 9.460 | 58.69 | 28.84 | −63.62 | −193.77 | yes |
| −1.0 | 13.208 | 0.24 | 0.581 | 0.35 | 9.366 | 58.10 | 27.79 | −65.50 | −196.53 | yes |
| 0.0 | 13.342 | 0.00 | 0.000 | 0.34 | 9.277 | 57.55 | 26.77 | −67.33 | −199.22 | yes |
| 1.0 | 13.475 | 0.23 | −0.545 | 0.33 | 9.186 | 56.98 | 25.70 | −69.26 | −202.06 | yes |
| 2.0 | 13.609 | 0.90 | −1.054 | 0.32 | 9.100 | 56.45 | 24.68 | −71.11 | −204.78 | yes |
| 3.5 | 13.809 | 2.66 | −1.758 | 0.30 | 8.974 | 55.67 | 23.13 | −73.95 | −208.95 | yes |
| 5.0 | 14.009 | 5.26 | −2.395 | 0.28 | 8.852 | 54.91 | 21.56 | −76.83 | −213.19 | yes |
| 7.0 | 14.276 | 9.89 | −3.147 | 0.25 | 8.701 | 53.98 | 19.56 | −80.52 | −218.63 | yes |
| 9.5 | 14.609 | 17.30 | −3.943 | 0.20 | 8.523 | 52.87 | 17.01 | −85.27 | −225.66 | yes |

The static energy is fitted by a third-order Birch–Murnaghan curve, which gives the calculated pressures within 0.01 GPa, and the phonons' free energy by a parabola, which misses it at 300 K by at most 0.022 meV per atom. Their sum F is least at the equilibrium volume. There B = V·∂²F/∂V², α = (∂s/∂V)/B with s the entropy, and Cp = Cv + T·V·B·α².

| T (K) | Volume (Å³/atom) | B (GPa) | α volume (10⁻⁶/K) | The same to first order | Cp (J/(K mol of atoms)) |
| --- | --- | --- | --- | --- | --- |
| 0 | 13.5022 | 54.3 | 0.0 | 0.0 | 0.000 |
| 50 | 13.5043 | 54.1 | 10.8 | 9.0 | 3.065 |
| 75 | 13.5100 | 53.9 | 21.6 | 19.0 | 6.326 |
| 100 | 13.5191 | 53.5 | 31.3 | 28.0 | 9.389 |
| 125 | 13.5308 | 53.1 | 39.0 | 35.1 | 11.995 |
| 150 | 13.5451 | 52.6 | 45.1 | 40.6 | 14.143 |
| 200 | 13.5789 | 51.7 | 53.9 | 48.0 | 17.335 |
| 250 | 13.6175 | 50.6 | 59.9 | 52.6 | 19.500 |
| 300 | 13.6600 | 49.6 | 64.4 | 55.5 | 21.023 |
| 350 | 13.7055 | 48.6 | 68.0 | 57.5 | 22.136 |
| 400 | 13.7532 | 47.5 | 71.2 | 58.9 | 22.983 |
| 450 | 13.8031 | 46.4 | 74.1 | 59.9 | 23.654 |
| 500 | 13.8556 | 45.3 | 76.8 | 60.6 | 24.207 |
| 600 | 13.9661 | 43.0 | 82.1 | 61.6 | 25.095 |
| 700 | 14.0849 | 40.8 | 87.7 | 62.3 | 25.829 |
| 800 | 14.2133 | 38.4 | 93.7 | 62.7 | 26.508 |
| 900 | 14.3520 | 36.0 | 100.6 | 63.0 | 27.189 |
| 1000 | 14.5025 | 33.6 | 108.5 | none | 27.918 |

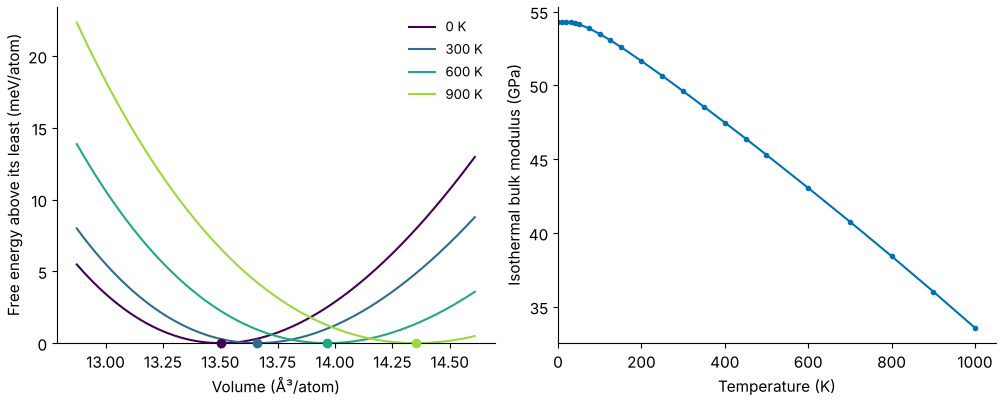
The fitted quasi-harmonic free energy of S9 against volume, each curve measured from its own lowest value, with a dot on each minimum that lies inside the range (left). The bulk modulus is the curvature at the minimum (right).

#### Error bars

The first-order calculation was repeated with a supercell of 165 atoms, a mesh of 6×6×6 and strains of ±1.0%. Its lowest mode is 0.19 THz. At 300 K the two runs give the following.

| Run | α along a (10⁻⁶/K) | along b | along c | α volume | γ = αBV/Cv | Static B (GPa) | Cp (J/(K mol of atoms)) | Entropy (J/(K mol of atoms)) |
| --- | --- | --- | --- | --- | --- | --- | --- | --- |
| Main | 18.89 | 17.07 | 21.98 | 55.50 | 1.23 | 56.30 | 20.79 | 21.86 |
| Repeated | 19.08 | 16.89 | 22.40 | 55.83 | 1.24 | 56.28 | 20.80 | 21.90 |

The fit over volume was repeated without an outer volume.

| Fit | B (GPa) | α volume (10⁻⁶/K) |
| --- | --- | --- |
| All volumes | 49.61 | 64.39 |
| Without the smallest | 49.62 | 64.35 |
| Without the largest | 49.74 | 64.19 |

| Value | Source | Arithmetic | Change |
| --- | --- | --- | --- |
| Volume expansion, first order (10⁻⁶/K) | supercell, mesh and strain | 55.83 − 55.50 | 0.33 |
| Volume expansion, first order (10⁻⁶/K) | the two theories | 64.39 − 55.50 | 8.89 |
| Volume expansion, quasi-harmonic over volume (10⁻⁶/K) | the two theories | 55.50 − 64.39 | −8.89 |
| Volume expansion, quasi-harmonic over volume (10⁻⁶/K) | the fit's range | 64.19 − 64.39 | −0.20 |
| Grüneisen parameter, αBV/Cv | supercell, mesh and strain | 1.24 − 1.23 | 0.01 |
| Grüneisen parameter, αBV/Cv | the two theories | 8.89 × 0.0222, which is BV/Cv in 10⁶ K | 0.20 |
| Cp (J/(K mol of atoms)) | supercell, mesh and strain | 20.80 − 20.79 | 0.01 |
| Cp (J/(K mol of atoms)) | the expansion's bar | 2 × 8.90/55.50 × 0.42, which is Cp − Cv | 0.13 |
| Vibrational entropy (J/(K mol of atoms)) | supercell, mesh and strain | 21.90 − 21.86 | 0.04 |
| Static bulk modulus (GPa) | supercell, mesh and strain | 56.28 − 56.30 | −0.02 |
| Bulk modulus, quasi-harmonic over volume (GPa) | the fit's range | 49.74 − 49.61 | 0.13 |

A value's bar is the root of the sum of the squares of its changes, and at least one in the last place that is printed.

### The polymorph's values

| At 300 K | Value | Error bar | The bar covers |
| --- | --- | --- | --- |
| Volume expansion, first order (10⁻⁶/K) | 55.5 | ±8.9 | supercell, mesh and strain; the two theories |
| Volume expansion, quasi-harmonic over volume (10⁻⁶/K) | 64.4 | ±8.9 | the two theories; the fit's range |
| Grüneisen parameter, αBV/Cv | 1.23 | ±0.20 | supercell, mesh and strain; the two theories |
| Cp (J/(K mol of atoms)) | 20.79 | ±0.13 | supercell, mesh and strain; the expansion's bar |
| Vibrational entropy (J/(K mol of atoms)) | 21.86 | ±0.04 | supercell, mesh and strain |
| Static bulk modulus (GPa) | 56.3 | ±0.1 | supercell, mesh and strain |
| Bulk modulus, quasi-harmonic over volume (GPa) | 49.6 | ±0.1 | the fit's range |
| Cp (J/(g K)) | 0.731 | ±0.005 | supercell, mesh and strain; the expansion's bar |
| Debye temperature of the hot limit, from the mean square frequency (K) | 665 | not calculated | nothing |

The linear expansion of S9 at 300 K, to first order and in 10⁻⁶/K, is:

| Run | Along a | Along b | Along c | Least principal value | Middle | Greatest |
| --- | --- | --- | --- | --- | --- | --- |
| Main | 18.9 | 17.1 | 22.0 | 15.9 | 17.1 | 22.5 |
| Repeated with other settings | 19.1 | 16.9 | 22.4 | 16.0 | 16.9 | 23.0 |

As a test, six supercells were drawn from the harmonic phonons' own distribution of displacements, with zero-point motion. This is the rms force that the harmonic constants miss in them, as a share of the whole, at the first of 100, 300 and 600 K where it passes 40%. A large share need not shift an element's mean frequency much.

| T (K) | All atoms of S9 | O | Na | V | Sb | Ta |
| --- | --- | --- | --- | --- | --- | --- |
| 600 | 35% | 35% | 44% | 23% | 29% | 24% |

No bar covers anharmonicity beyond the quasi-harmonic level or the functional's error. For Na in S9 44% of the rms force isn't harmonic at 600 K, so that element's motion is rough from there. No separate long-range electric term is added to the phonons, so the splitting of longitudinal from transverse optical modes is missing at Γ and rough near it. Values above room temperature assume that the phase survives.

## Powder patterns and thermal motion of polymorph S9

DFT here is VASP in r²SCAN+rVV10.

The phonons here are calculated in the learned interatomic potential that was used for the structure search.

A powder pattern is how a laboratory would recognise the phase. The lines' places follow from the cell by Bragg's law, λ = 2d sin θ, and their strengths from the structure factor F = Σ f·exp(−2π² g·U·g)·exp(2πi g·r), summed over the atoms. Here g is the reciprocal vector of length 1/d, r an atom's place, U its tensor of mean square displacements, and f its scattering strength. For X-rays f starts at the atomic number and falls with sin θ/λ, and for neutrons it's a fixed length, which doesn't grow with the atomic number. Both come from standard tables for neutral, natural atoms. The wavelength is set to λ = 1.5406 Å (copper Kα₁) throughout.

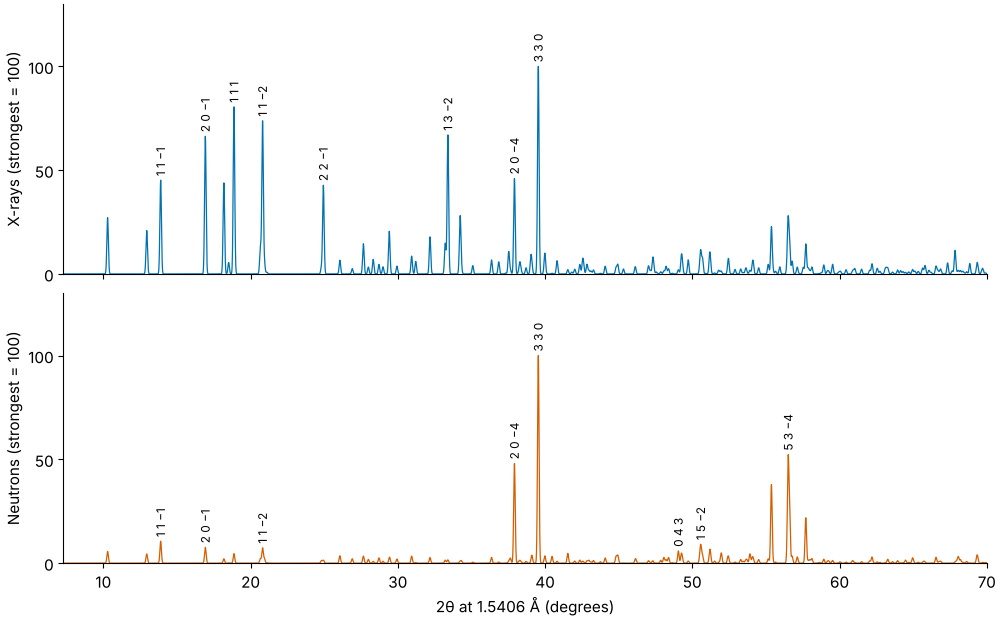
The calculated powder pattern of S9, for X-rays (top) and neutrons (bottom). Lines are given a full width of 0.12°, and some strong peaks are labelled, in the conventional cell of S9, by the reflection that adds the most at their top.

### Polymorph S9

DFT's static cell, in Cm, has a = 10.500, b = 9.680 and c = 9.408 Å, with α = 90.0°, β = 115.0° and γ = 90.0°. The thermal strain comes from the learned potential's phonons in twelve strained cells. To first order it is the elastic compliance times Σ E·γ/V, where E is a mode's energy with its zero-point part, γ its Grüneisen tensor and V the volume. At 300 K that gives 0.75%, 0.70% and 0.84% along a, b and c. The cell then has a = 10.579, b = 9.748 and c = 9.487 Å, with α = 90.0°, β = 115.1° and γ = 90.0°, which is 2.2% larger in volume. The fractional coordinates are left as DFT's.

#### Thermal motion

An atom of mass m has U = Σ E·e·e*/(m·ω²), averaged over the mesh's wave vectors and summed over the branches, where E is a mode's energy with its zero-point part and e the atom's part of its eigenvector. These come from the learned potential's harmonic phonons, on a mesh of 8×8×6. A finite mesh misses a little of the longest waves' motion. At 300 K the distinct sites have the following, in Å², with B = 8π²U for the mean.

| Element and Wyckoff letter | x | y | z | Least U | Middle | Greatest | Mean U | B |
| --- | --- | --- | --- | --- | --- | --- | --- | --- |
| O b | 0.4501 | 0.3508 | 0.4590 | 0.0061 | 0.0084 | 0.0087 | 0.0077 | 0.61 |
| O a | 0.2356 | 0.0000 | 0.2016 | 0.0075 | 0.0163 | 0.0201 | 0.0146 | 1.15 |
| O b | 0.4895 | 0.6428 | 0.9922 | 0.0070 | 0.0109 | 0.0126 | 0.0102 | 0.80 |
| O b | 0.3188 | 0.8616 | 0.6479 | 0.0055 | 0.0076 | 0.0137 | 0.0089 | 0.71 |
| O a | 0.1451 | 0.0000 | 0.8679 | 0.0076 | 0.0129 | 0.0153 | 0.0119 | 0.94 |
| O a | 0.4517 | 0.0000 | 0.9541 | 0.0061 | 0.0087 | 0.0100 | 0.0083 | 0.65 |
| O a | 0.8075 | 0.0000 | 0.1769 | 0.0070 | 0.0081 | 0.0092 | 0.0081 | 0.64 |
| O b | 0.6064 | 0.8566 | 0.7921 | 0.0060 | 0.0070 | 0.0142 | 0.0091 | 0.72 |
| O a | 0.7931 | 0.0000 | 0.5996 | 0.0064 | 0.0074 | 0.0089 | 0.0076 | 0.60 |
| O b | 0.6425 | 0.1503 | 0.3108 | 0.0062 | 0.0076 | 0.0098 | 0.0079 | 0.62 |
| Na a | 0.7877 | 0.0000 | 0.8584 | 0.0070 | 0.0094 | 0.0457 | 0.0207 | 1.64 |
| Na b | 0.2982 | 0.1751 | 0.4014 | 0.0088 | 0.0114 | 0.0144 | 0.0115 | 0.91 |
| Na b | 0.4824 | 0.6637 | 0.2386 | 0.0094 | 0.0112 | 0.0202 | 0.0136 | 1.07 |
| Na b | 0.6396 | 0.8141 | 0.5550 | 0.0100 | 0.0114 | 0.0131 | 0.0115 | 0.91 |
| Na b | 0.4595 | 0.3296 | 0.7076 | 0.0077 | 0.0101 | 0.0114 | 0.0097 | 0.77 |
| Na b | 0.6342 | 0.1585 | 0.0641 | 0.0086 | 0.0098 | 0.0122 | 0.0102 | 0.80 |
| Na a | 0.1282 | 0.0000 | 0.5877 | 0.0071 | 0.0094 | 0.0217 | 0.0127 | 1.00 |
| Na b | 0.2883 | 0.1907 | 0.8726 | 0.0097 | 0.0134 | 0.0158 | 0.0130 | 1.02 |
| Na a | 0.4642 | 0.0000 | 0.2018 | 0.0094 | 0.0120 | 0.0122 | 0.0112 | 0.88 |
| V a | 0.0934 | 0.0000 | 0.0170 | 0.0062 | 0.0065 | 0.0071 | 0.0066 | 0.52 |
| Sb a | 0.7977 | 0.0000 | 0.3875 | 0.0045 | 0.0045 | 0.0051 | 0.0047 | 0.37 |
| Ta a | 0.4629 | 0.0000 | 0.7619 | 0.0045 | 0.0048 | 0.0053 | 0.0049 | 0.38 |

| T (K) | Mean U of O | Mean U of Na | Mean U of V | Mean U of Sb | Mean U of Ta |
| --- | --- | --- | --- | --- | --- |
| 0 | 0.0035 | 0.0040 | 0.0017 | 0.0010 | 0.0008 |
| 100 | 0.0046 | 0.0054 | 0.0027 | 0.0018 | 0.0018 |
| 200 | 0.0067 | 0.0086 | 0.0046 | 0.0032 | 0.0033 |
| 300 | 0.0092 | 0.0122 | 0.0066 | 0.0047 | 0.0049 |
| 400 | 0.0118 | 0.0160 | 0.0086 | 0.0062 | 0.0064 |
| 600 | 0.0172 | 0.0236 | 0.0128 | 0.0092 | 0.0096 |
| 900 | 0.0255 | 0.0352 | 0.0191 | 0.0138 | 0.0144 |

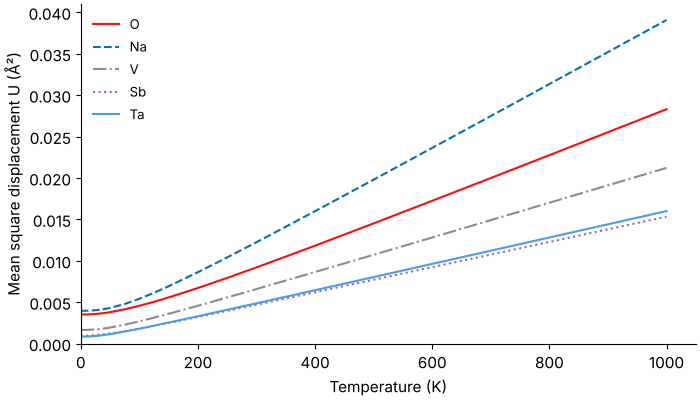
The harmonic mean square displacement along one direction in S9, averaged over directions and over each element's atoms. What remains at 0 K is zero-point motion.

#### The strongest X-ray line, worked through

For 3 3 0, d = 2.2773 Å, so 2θ = 39.54° and sin θ/λ = 0.2196 per Å. Each element's sum is over its atoms in the calculated cell of 33, and holds their phases and thermal factors.

| Element | f (electrons) | Sum, real part | Imaginary part |
| --- | --- | --- | --- |
| O | 5.30 | −10.088 | 6.041 |
| Na | 8.06 | −11.010 | 8.351 |
| V | 16.39 | −0.185 | 0.958 |
| Sb | 39.81 | −0.769 | 0.612 |
| Ta | 60.28 | −0.752 | 0.632 |

Adding f times each sum gives |F| = 283.6 electrons. The line's strength is |F|² times the number of equivalent reflections, 4, times the Lorentz and polarisation factor (1 + cos²2θ)/(sin²θ·cos θ) = 14.8. Neutrons have the same form without the factor 1 + cos²2θ.

#### Lines

From 2θ = 3.1° to 70°, 156 distinct reflections reach 1% of the strongest for X-rays or for neutrons. These are the 150 strongest. Reflections that overlap are listed apart.

| h k l | d (Å) | 2θ (°) | Equivalents | X-ray F (electrons) | X-ray strength (strongest = 100) | Neutron F (fm) | Neutron strength (strongest = 100) |
| --- | --- | --- | --- | --- | --- | --- | --- |
| 0 0 1 | 8.5887 | 10.29 | 2 | 51.3 | 27.1 | 11.9 | 5.6 |
| 1 1 0 | 6.8320 | 12.95 | 4 | 40.2 | 20.9 | 9.4 | 4.4 |
| 1 1 −1 | 6.3685 | 13.89 | 4 | 63.4 | 45.2 | 15.5 | 10.6 |
| 2 0 −1 | 5.2335 | 16.93 | 2 | 133.0 | 66.4 | 22.6 | 7.6 |
| 0 2 0 | 4.8740 | 18.19 | 2 | 116.4 | 43.9 | 12.7 | 2.1 |
| 2 0 0 | 4.7890 | 18.51 | 2 | 42.0 | 5.5 | 3.2 | 0.1 |
| 1 1 1 | 4.6981 | 18.87 | 4 | 115.9 | 80.5 | 13.9 | 4.6 |
| 0 0 2 | 4.2943 | 20.67 | 2 | 71.4 | 12.7 | 14.5 | 2.1 |
| 1 1 −2 | 4.2640 | 20.82 | 4 | 122.3 | 73.4 | 19.2 | 7.3 |
| 0 2 1 | 4.2390 | 20.94 | 4 | 32.6 | 5.1 | 10.3 | 2.1 |
| 2 0 1 | 3.5850 | 24.82 | 2 | 43.4 | 3.2 | 13.4 | 1.3 |
| 2 2 −1 | 3.5668 | 24.94 | 4 | 112.6 | 42.6 | 10.0 | 1.4 |
| 2 2 0 | 3.4160 | 26.06 | 4 | 46.6 | 6.6 | 16.6 | 3.5 |
| 3 1 −1 | 3.3111 | 26.91 | 4 | 30.0 | 2.6 | 13.3 | 2.1 |
| 1 1 2 | 3.2225 | 27.66 | 4 | 46.8 | 5.9 | 12.4 | 1.8 |
| 0 2 2 | 3.2221 | 27.66 | 4 | 56.7 | 8.7 | 12.0 | 1.6 |
| 2 2 −2 | 3.1842 | 28.00 | 4 | 35.6 | 3.3 | 12.8 | 1.8 |
| 3 1 −2 | 3.1480 | 28.33 | 4 | 52.2 | 7.0 | 8.7 | 0.8 |
| 2 0 −3 | 3.1059 | 28.72 | 2 | 60.9 | 4.6 | 21.8 | 2.5 |
| 1 3 0 | 3.0771 | 28.99 | 4 | 37.6 | 3.5 | 9.3 | 0.9 |
| 3 1 0 | 3.0341 | 29.41 | 4 | 87.0 | 17.9 | 9.0 | 0.8 |
| 1 3 −1 | 3.0311 | 29.44 | 4 | 35.7 | 3.0 | 14.6 | 2.2 |
| 1 1 −3 | 2.9820 | 29.94 | 4 | 40.6 | 3.8 | 14.1 | 2.0 |
| 2 2 1 | 2.8879 | 30.94 | 4 | 63.6 | 8.6 | 19.1 | 3.4 |
| 0 0 3 | 2.8629 | 31.22 | 2 | 76.2 | 6.1 | 7.7 | 0.3 |
| 1 3 1 | 2.7789 | 32.19 | 4 | 95.7 | 17.9 | 17.7 | 2.7 |
| 3 1 −3 | 2.6946 | 33.22 | 4 | 89.7 | 14.7 | 13.3 | 1.4 |
| 2 0 2 | 2.6810 | 33.40 | 2 | 148.5 | 19.9 | 14.0 | 0.8 |
| 1 3 −2 | 2.6804 | 33.40 | 4 | 162.0 | 47.3 | 10.0 | 0.8 |
| 2 2 −3 | 2.6193 | 34.21 | 4 | 60.2 | 6.2 | 8.4 | 0.5 |
| 4 0 −2 | 2.6167 | 34.24 | 2 | 161.6 | 22.3 | 8.3 | 0.3 |
| 4 0 −1 | 2.6111 | 34.32 | 2 | 53.4 | 2.4 | 17.2 | 1.1 |
| 3 1 1 | 2.5552 | 35.09 | 4 | 49.8 | 4.0 | 8.0 | 0.5 |
| 0 2 3 | 2.4686 | 36.37 | 4 | 67.3 | 6.8 | 20.0 | 2.7 |
| 0 4 0 | 2.4370 | 36.85 | 2 | 89.8 | 5.9 | 12.5 | 0.5 |
| 1 1 3 | 2.3945 | 37.53 | 4 | 81.4 | 9.3 | 9.7 | 0.6 |
| 4 0 0 | 2.3945 | 37.53 | 2 | 45.3 | 1.4 | 8.5 | 0.2 |
| 3 3 −1 | 2.3877 | 37.64 | 4 | 36.2 | 1.8 | 19.1 | 2.4 |
| 2 0 −4 | 2.3708 | 37.92 | 2 | 259.6 | 46.0 | 122.8 | 48.0 |
| 2 2 2 | 2.3491 | 38.28 | 4 | 62.0 | 5.1 | 13.0 | 1.1 |
| 0 4 1 | 2.3445 | 38.36 | 4 | 36.1 | 1.7 | 9.4 | 0.6 |
| 3 3 −2 | 2.3243 | 38.71 | 4 | 47.6 | 3.0 | 11.5 | 0.8 |
| 4 2 −2 | 2.3055 | 39.04 | 4 | 77.8 | 7.7 | 7.5 | 0.3 |
| 4 2 −1 | 2.3016 | 39.11 | 4 | 52.7 | 3.5 | 24.8 | 3.7 |
| 3 3 0 | 2.2773 | 39.54 | 4 | 283.6 | 100.0 | 130.2 | 100.0 |
| 1 1 −4 | 2.2529 | 39.99 | 4 | 87.8 | 9.3 | 23.8 | 3.3 |
| 3 1 −4 | 2.2269 | 40.47 | 4 | 16.7 | 0.3 | 24.0 | 3.3 |
| 2 4 −1 | 2.2092 | 40.81 | 4 | 74.3 | 6.4 | 12.6 | 0.9 |
| 2 4 0 | 2.1720 | 41.54 | 4 | 43.2 | 2.1 | 29.6 | 4.7 |
| 4 2 0 | 2.1491 | 42.01 | 4 | 42.2 | 1.9 | 13.2 | 0.9 |
| 2 2 −4 | 2.1320 | 42.36 | 4 | 65.4 | 4.6 | 16.7 | 1.5 |
| 3 3 −3 | 2.1228 | 42.55 | 4 | 76.7 | 6.2 | 12.3 | 0.8 |
| 0 4 2 | 2.1195 | 42.62 | 4 | 53.5 | 3.0 | 8.1 | 0.3 |
| 3 1 2 | 2.1091 | 42.84 | 4 | 63.3 | 4.2 | 8.6 | 0.4 |
| 4 0 −4 | 2.1029 | 42.98 | 2 | 57.1 | 1.7 | 23.2 | 1.4 |
| 2 0 3 | 2.0963 | 43.12 | 2 | 52.6 | 1.4 | 14.6 | 0.5 |
| 4 0 1 | 2.0885 | 43.29 | 2 | 61.5 | 1.9 | 22.3 | 1.3 |
| 3 3 1 | 2.0526 | 44.08 | 4 | 61.9 | 3.7 | 22.7 | 2.5 |
| 5 1 −1 | 2.0204 | 44.82 | 4 | 57.6 | 3.1 | 25.9 | 3.2 |
| 2 4 1 | 2.0154 | 44.94 | 4 | 69.2 | 4.5 | 28.1 | 3.7 |
| 5 1 −3 | 1.9993 | 45.32 | 4 | 51.1 | 2.4 | 5.1 | 0.1 |
| 1 3 3 | 1.9665 | 46.12 | 4 | 60.5 | 3.2 | 15.4 | 1.1 |
| 0 2 4 | 1.9650 | 46.16 | 4 | 21.2 | 0.4 | 17.0 | 1.3 |
| 4 2 −4 | 1.9309 | 47.02 | 4 | 68.0 | 3.9 | 16.5 | 1.2 |
| 2 2 3 | 1.9257 | 47.16 | 4 | 42.3 | 1.5 | 7.7 | 0.3 |
| 4 2 1 | 1.9197 | 47.31 | 4 | 89.7 | 6.7 | 16.1 | 1.1 |
| 2 4 −3 | 1.9173 | 47.38 | 4 | 58.1 | 2.8 | 3.2 | 0.0 |
| 1 5 −1 | 1.8993 | 47.85 | 4 | 36.2 | 1.1 | 18.0 | 1.4 |
| 1 1 4 | 1.8911 | 48.07 | 4 | 40.6 | 1.3 | 23.4 | 2.3 |
| 1 3 −4 | 1.8857 | 48.22 | 4 | 68.1 | 3.7 | 19.9 | 1.7 |
| 5 1 0 | 1.8796 | 48.39 | 4 | 56.6 | 2.5 | 25.7 | 2.7 |
| 0 4 3 | 1.8557 | 49.05 | 4 | 51.4 | 2.0 | 38.1 | 5.9 |
| 3 1 −5 | 1.8484 | 49.26 | 4 | 101.0 | 7.7 | 32.2 | 4.2 |
| 5 1 −4 | 1.8460 | 49.33 | 4 | 74.6 | 4.2 | 19.5 | 1.5 |
| 1 5 1 | 1.8322 | 49.72 | 4 | 95.6 | 6.8 | 16.0 | 1.0 |
| 4 0 −5 | 1.8053 | 50.52 | 2 | 98.5 | 3.5 | 37.6 | 2.7 |
| 2 4 2 | 1.8033 | 50.57 | 4 | 102.7 | 7.5 | 29.5 | 3.3 |
| 1 5 −2 | 1.8031 | 50.58 | 4 | 51.0 | 1.9 | 32.5 | 4.1 |
| 1 1 −5 | 1.7998 | 50.68 | 4 | 73.0 | 3.8 | 22.8 | 2.0 |
| 3 3 2 | 1.7990 | 50.71 | 4 | 71.9 | 3.7 | 21.3 | 1.7 |
| 4 4 −2 | 1.7834 | 51.18 | 4 | 113.3 | 8.9 | 36.2 | 4.9 |
| 4 4 −1 | 1.7816 | 51.24 | 4 | 63.5 | 2.8 | 26.6 | 2.7 |
| 2 2 −5 | 1.7640 | 51.78 | 4 | 50.9 | 1.8 | 9.7 | 0.3 |
| 3 1 3 | 1.7580 | 51.97 | 4 | 39.0 | 1.0 | 35.4 | 4.6 |
| 6 0 −3 | 1.7445 | 52.41 | 2 | 63.6 | 1.3 | 30.2 | 1.7 |
| 5 3 −1 | 1.7430 | 52.46 | 4 | 100.5 | 6.6 | 25.0 | 2.3 |
| 5 3 −3 | 1.7294 | 52.90 | 4 | 58.2 | 2.2 | 11.7 | 0.5 |
| 0 0 5 | 1.7177 | 53.29 | 2 | 87.2 | 2.4 | 31.7 | 1.8 |
| 2 0 4 | 1.7072 | 53.64 | 2 | 72.0 | 1.6 | 4.9 | 0.0 |
| 2 4 −4 | 1.6993 | 53.91 | 4 | 53.8 | 1.8 | 35.9 | 4.5 |
| 5 1 1 | 1.6946 | 54.07 | 4 | 67.0 | 2.8 | 24.3 | 2.0 |
| 4 2 −5 | 1.6929 | 54.13 | 4 | 80.6 | 4.0 | 20.3 | 1.4 |
| 4 2 2 | 1.6823 | 54.50 | 4 | 54.8 | 1.8 | 22.0 | 1.6 |
| 3 5 −2 | 1.6820 | 54.51 | 4 | 44.8 | 1.2 | 5.7 | 0.1 |
| 3 5 0 | 1.6639 | 55.16 | 4 | 87.9 | 4.5 | 24.4 | 2.0 |
| 1 3 4 | 1.6579 | 55.37 | 4 | 189.9 | 21.0 | 105.3 | 36.9 |
| 5 1 −5 | 1.6578 | 55.37 | 4 | 47.4 | 1.3 | 16.1 | 0.9 |
| 6 2 −2 | 1.6555 | 55.46 | 4 | 59.5 | 2.0 | 9.7 | 0.3 |
| 5 3 0 | 1.6502 | 55.65 | 4 | 47.0 | 1.3 | 12.0 | 0.5 |
| 6 2 −3 | 1.6425 | 55.94 | 4 | 77.6 | 3.4 | 4.4 | 0.1 |
| 3 3 −5 | 1.6289 | 56.44 | 4 | 75.7 | 3.2 | 22.5 | 1.6 |
| 5 3 −4 | 1.6273 | 56.51 | 4 | 208.8 | 24.2 | 121.3 | 47.4 |
| 0 6 0 | 1.6247 | 56.61 | 2 | 227.5 | 14.3 | 120.5 | 23.3 |
| 0 2 5 | 1.6201 | 56.78 | 4 | 105.9 | 6.2 | 32.4 | 3.4 |
| 2 2 4 | 1.6112 | 57.12 | 4 | 76.7 | 3.2 | 14.0 | 0.6 |
| 0 4 4 | 1.6111 | 57.13 | 4 | 5.1 | 0.0 | 26.9 | 2.3 |
| 3 5 −3 | 1.6007 | 57.53 | 4 | 76.7 | 3.1 | 3.1 | 0.0 |
| 6 0 0 | 1.5963 | 57.70 | 2 | 212.5 | 11.9 | 115.3 | 20.7 |
| 1 3 −5 | 1.5954 | 57.74 | 4 | 70.3 | 2.6 | 21.2 | 1.4 |
| 4 4 −4 | 1.5921 | 57.87 | 4 | 71.7 | 2.7 | 18.6 | 1.1 |
| 2 4 3 | 1.5892 | 57.99 | 4 | 51.8 | 1.4 | 22.6 | 1.6 |
| 4 4 1 | 1.5858 | 58.12 | 4 | 79.8 | 3.3 | 26.5 | 2.2 |
| 2 0 −6 | 1.5661 | 58.93 | 2 | 83.0 | 1.7 | 21.4 | 0.7 |
| 3 3 3 | 1.5660 | 58.93 | 4 | 71.8 | 2.6 | 20.1 | 1.2 |
| 3 1 −6 | 1.5602 | 59.17 | 4 | 50.9 | 1.3 | 15.4 | 0.7 |
| 2 6 −1 | 1.5516 | 59.53 | 4 | 95.6 | 4.5 | 19.9 | 1.2 |
| 1 5 3 | 1.5304 | 60.44 | 4 | 65.2 | 2.0 | 13.0 | 0.5 |
| 0 6 2 | 1.5196 | 60.92 | 4 | 53.1 | 1.3 | 14.0 | 0.6 |
| 6 2 0 | 1.5170 | 61.03 | 4 | 72.7 | 2.5 | 9.3 | 0.2 |
| 5 1 2 | 1.5067 | 61.50 | 4 | 71.1 | 2.3 | 15.7 | 0.7 |
| 1 5 −4 | 1.4914 | 62.20 | 4 | 67.2 | 2.0 | 21.3 | 1.3 |
| 2 2 −6 | 1.4910 | 62.21 | 4 | 77.2 | 2.7 | 11.9 | 0.4 |
| 7 1 −2 | 1.4836 | 62.56 | 4 | 75.9 | 2.5 | 3.0 | 0.0 |
| 5 1 −6 | 1.4723 | 63.10 | 4 | 68.3 | 2.0 | 8.1 | 0.2 |
| 4 2 3 | 1.4706 | 63.18 | 4 | 71.8 | 2.2 | 5.8 | 0.1 |
| 6 2 −5 | 1.4685 | 63.27 | 4 | 78.8 | 2.7 | 26.1 | 1.8 |
| 7 1 −4 | 1.4548 | 63.94 | 4 | 67.5 | 1.9 | 20.9 | 1.2 |
| 4 4 −5 | 1.4506 | 64.15 | 4 | 61.8 | 1.6 | 8.0 | 0.2 |
| 4 4 2 | 1.4440 | 64.48 | 4 | 43.2 | 0.8 | 23.6 | 1.5 |
| 7 1 −1 | 1.4345 | 64.96 | 4 | 58.8 | 1.4 | 24.0 | 1.5 |
| 0 0 6 | 1.4314 | 65.11 | 2 | 82.6 | 1.4 | 0.5 | 0.0 |
| 6 4 −2 | 1.4269 | 65.35 | 4 | 56.0 | 1.3 | 13.1 | 0.4 |
| 3 3 −6 | 1.4213 | 65.63 | 4 | 83.5 | 2.8 | 11.6 | 0.3 |
| 6 4 −3 | 1.4185 | 65.78 | 4 | 72.4 | 2.1 | 13.1 | 0.4 |
| 5 5 −1 | 1.4177 | 65.82 | 4 | 77.4 | 2.4 | 5.5 | 0.1 |
| 0 6 3 | 1.4130 | 66.07 | 4 | 67.2 | 1.8 | 4.4 | 0.0 |
| 0 4 5 | 1.4040 | 66.55 | 4 | 97.6 | 3.7 | 33.3 | 2.8 |
| 6 0 −6 | 1.4020 | 66.66 | 2 | 90.7 | 1.6 | 13.5 | 0.2 |
| 2 4 4 | 1.3983 | 66.86 | 4 | 76.8 | 2.3 | 18.6 | 0.9 |
| 2 6 2 | 1.3895 | 67.34 | 4 | 118.8 | 5.3 | 2.0 | 0.0 |
| 7 1 −5 | 1.3838 | 67.65 | 4 | 62.4 | 1.5 | 3.2 | 0.0 |
| 5 3 2 | 1.3805 | 67.83 | 4 | 117.1 | 5.1 | 10.6 | 0.3 |
| 4 6 −2 | 1.3803 | 67.85 | 4 | 126.6 | 5.9 | 3.4 | 0.0 |
| 2 2 5 | 1.3764 | 68.06 | 4 | 66.8 | 1.6 | 35.2 | 3.0 |
| 1 7 −1 | 1.3739 | 68.21 | 4 | 53.8 | 1.1 | 22.1 | 1.2 |
| 7 3 −2 | 1.3627 | 68.84 | 4 | 118.0 | 5.0 | 7.1 | 0.1 |
| 3 5 −5 | 1.3543 | 69.33 | 4 | 84.6 | 2.5 | 31.4 | 2.4 |
| 5 3 −6 | 1.3539 | 69.35 | 4 | 66.3 | 1.6 | 18.0 | 0.8 |
| 5 5 −4 | 1.3533 | 69.39 | 4 | 72.0 | 1.8 | 22.1 | 1.2 |
| 1 7 1 | 1.3479 | 69.71 | 4 | 65.3 | 1.5 | 8.6 | 0.2 |

### Limits

As a test, six supercells were drawn from the harmonic phonons' own distribution of displacements, with zero-point motion. This is the rms force that the harmonic constants miss in them, as a share of the whole, at the first of 100, 300 and 600 K where it passes 40%. A large share need not shift an element's mean frequency much.

| T (K) | All atoms of S9 | O | Na | V | Sb | Ta |
| --- | --- | --- | --- | --- | --- | --- |
| 600 | 35% | 35% | 44% | 23% | 29% | 24% |

Texture, absorption, anomalous scattering and diffuse scattering are left out. For Na in S9 44% of the rms force isn't harmonic at 600 K, so that element's motion is rough from there. No separate long-range electric term is added to the phonons, so the splitting of longitudinal from transverse optical modes is missing at Γ and rough near it.
